# Simulated properties of TaTlRuO5, polymorph S20 (part 2 of 2)

The nominal charges in TaTlRuO5 are Ta +5, Tl +1, Ru +4 and O -2. A structure search gave the polymorphs and their orderings their names. “The learned potential” is the interatomic potential of that search. PET-MAD and PET-OMat are open learned potentials, and are named wherever they're used. These logs supplement a report on the compound, whose other calculations supply the inputs that aren't derived here.

## Bound pairs of defects in polymorph S20 of TaTlRuO₅

Defects of opposite charge attract, and two antisites that undo each other can sit side by side. So the cheapest neutral exchanges or pairs of vacancies were put in one cell and relaxed, the first on its chosen site and the second on the nearest site of its kind. A vacancy near its own interstitial wasn't tried. Such a pair may heal, but where it doesn't it can be much cheaper than the two apart. Such a cell is neutral, but its dipole still meets its images. That is taken away as for two point charges, of the size that the two have when apart, in the static permittivity, and half of it joins the error bar, taken at their nominal charges if those are larger.

The supercell of 64 atoms, the settings of VASP's r²SCAN+rVV10+U, the formation energy and the crystal's chemical potentials are those of the native point defects. There the perfect cell's energy was −1349.7972 eV, and the band edges gave E_v = 5.782 eV and a gap of 0.56 eV.

### The Ru-on-Ta antisite with the Ta-on-Ru antisite

The two sites are 3.65 Å apart in the perfect crystal. VASP printed this energy after each step of the relaxation, in eV, and then these last iterations.

```
   1 F= -.13470396E+04 E0= -.13470396E+04  d E =-.681195E-25  mag=    -0.0000
   2 F= -.13477914E+04 E0= -.13477914E+04  d E =-.134779E+04  mag=     0.0000
   3 F= -.13481547E+04 E0= -.13481547E+04  d E =-.134815E+04  mag=     0.0000
   4 F= -.13481789E+04 E0= -.13481789E+04  d E =-.134818E+04  mag=     0.0000
   5 F= -.13482268E+04 E0= -.13482268E+04  d E =-.134823E+04  mag=     0.0000
   6 F= -.13482293E+04 E0= -.13482293E+04  d E =-.134823E+04  mag=     0.0000
   7 F= -.13482389E+04 E0= -.13482389E+04  d E =-.134824E+04  mag=     0.0000
   8 F= -.13482391E+04 E0= -.13482391E+04  d E =-.134824E+04  mag=     0.0000
   9 F= -.13482408E+04 E0= -.13482408E+04  d E =-.134824E+04  mag=     0.0000
  10 F= -.13482413E+04 E0= -.13482413E+04  d E =-.134824E+04  mag=     0.0000
  11 F= -.13482423E+04 E0= -.13482423E+04  d E =-.134824E+04  mag=     0.0000
  12 F= -.13482434E+04 E0= -.13482434E+04  d E =-.134824E+04  mag=     0.0000
  13 F= -.13482456E+04 E0= -.13482456E+04  d E =-.134825E+04  mag=     0.0000
  14 F= -.13482485E+04 E0= -.13482485E+04  d E =-.134825E+04  mag=     0.0000
  15 F= -.13482503E+04 E0= -.13482503E+04  d E =-.134825E+04  mag=     0.0000
   1 F= -.13482506E+04 E0= -.13482506E+04  d E =-.495799E-13  mag=     0.0000

       N       E                     dE             d eps       ncg     rms          rms(c)
DAV:   1    -0.134825062550E+04   -0.13483E+04   -0.20167E-04   744   0.485E-02    0.336E-02
DAV:   2    -0.134825061101E+04    0.14495E-04   -0.58454E-05   640   0.209E-02    0.240E-02
DAV:   3    -0.134825060507E+04    0.59359E-05   -0.41957E-05   640   0.181E-02    0.116E-02
DAV:   4    -0.134825060872E+04   -0.36485E-05   -0.17308E-05   640   0.853E-03
   1 F= -.13482506E+04 E0= -.13482506E+04  d E =-.495799E-13  mag=     0.0000

  free  energy   TOTEN  =     -1348.25060872 eV
  energy  without entropy=    -1348.25060872  energy(sigma->0) =    -1348.25060872
```

With the other k-point the same atoms gave this.

```
   1 F= -.13483134E+04 E0= -.13483134E+04  d E =-.363963E-15  mag=    -0.0000
```

Among the native defects, the two relaxed states gave these values.

| State | E_defect − E_perfect (eV) | Far atoms' constant (V) | E_corr (eV) | E_f against the pure elements, at E_F = 0 (eV) |
|---|---|---|---|---|
| Ru-on-Ta antisite at −1 | 38.930 | −0.110 | −0.026 | 7.46 |
| Ta-on-Ru antisite at +1 | −37.395 | 0.103 | −0.018 | −5.97 |

The pair's cell lies −1348.2506 − (−1349.7972) = 1.547 eV from the perfect one, and its largest force ended at 0.029 eV/Å. The relaxation and the second sampling of k took 24 min of wall time on 16 CPU cores. Far apart the two are cheapest at charges −1 and +1, where they cost (38.930) + (−0.026) + (−37.395) + (−0.018) = 1.490 eV, counting each one's difference and its correction. Two such point charges attract by 0.160 eV among their images and by 0.139 eV alone, so +0.021 eV is added to the pair's cell. Their binding energy is 1.490 − (1.567) = −0.08 ± 0.10 eV, where a positive value means that they attract. The error bar covers the k-points, the corrections and the three relaxations, and leaves out strain between images and the functional. An exchange adds and removes nothing, so the pair costs 1.57 eV under any conditions.

### The Ta-on-Tl antisite with the Tl-on-Ta antisite

The two sites are 3.61 Å apart in the perfect crystal. VASP printed this energy after each step of the relaxation, in eV, and then these last iterations.

```
   1 F= -.13342766E+04 E0= -.13342766E+04  d E =-.160541E-22  mag=     0.0002
   2 F= -.13385594E+04 E0= -.13385594E+04  d E =-.133856E+04  mag=     0.0000
   3 F= -.13402874E+04 E0= -.13402874E+04  d E =-.134029E+04  mag=     0.0000
   1 F= -.13416844E+04 E0= -.13416844E+04  d E =-.376961E-05  mag=     0.0001
   1 F= -.13419623E+04 E0= -.13419623E+04  d E =-.192643E-33  mag=    -0.0000
   1 F= -.13423296E+04 E0= -.13423296E+04  d E =-.145663E-25  mag=     0.0000
   1 F= -.13425341E+04 E0= -.13425341E+04  d E =-.768706E-21  mag=     0.0002
   1 F= -.13430483E+04 E0= -.13430483E+04  d E =-.771813E-22  mag=    -0.0001
   1 F= -.13429481E+04 E0= -.13429481E+04  d E =-.923262E-53  mag=    -0.0000
   1 F= -.13433715E+04 E0= -.13433715E+04  d E =-.872548E-41  mag=     0.0002
   1 F= -.13434481E+04 E0= -.13434481E+04  d E =-.149081E-13  mag=    -0.0005
   1 F= -.13435843E+04 E0= -.13435843E+04  d E =-.637339E-12  mag=    -0.0018
   1 F= -.13436051E+04 E0= -.13436051E+04  d E =-.229639E-13  mag=     0.0000
   1 F= -.13436829E+04 E0= -.13436829E+04  d E =-.899094E-37  mag=    -0.0000
   1 F= -.13437001E+04 E0= -.13437001E+04  d E =-.104873E-58  mag=     0.0000
   1 F= -.13437577E+04 E0= -.13437577E+04  d E =-.215586E-17  mag=     0.0000
   1 F= -.13437967E+04 E0= -.13437967E+04  d E =-.807858E-32  mag=    -0.0000
   1 F= -.13438752E+04 E0= -.13438752E+04  d E =-.324467E-42  mag=     0.0000
   1 F= -.13439864E+04 E0= -.13439864E+04  d E =-.130847E-54  mag=     0.0000
   1 F= -.13440773E+04 E0= -.13440773E+04  d E =-.167717E-12  mag=     0.0001
   1 F= -.13441539E+04 E0= -.13441539E+04  d E =-.797207E-13  mag=     0.0011
   1 F= -.13443073E+04 E0= -.13443073E+04  d E =-.777861E-15  mag=     0.0000
   1 F= -.13443902E+04 E0= -.13443902E+04  d E =-.513748E-18  mag=     0.0000
   1 F= -.13444369E+04 E0= -.13444369E+04  d E =-.572387E-26  mag=    -0.0000
   1 F= -.13444657E+04 E0= -.13444657E+04  d E =-.465105E-18  mag=    -0.0000
   1 F= -.13444783E+04 E0= -.13444783E+04  d E =-.160908E-16  mag=    -0.0000
   1 F= -.13444933E+04 E0= -.13444933E+04  d E =-.489130E-25  mag=    -0.0000
   1 F= -.13444953E+04 E0= -.13444953E+04  d E =-.481423E-23  mag=    -0.0000
   1 F= -.13445029E+04 E0= -.13445029E+04  d E =-.296540E-21  mag=    -0.0000
   1 F= -.13445084E+04 E0= -.13445084E+04  d E =-.939704E-22  mag=    -0.0000
   1 F= -.13445136E+04 E0= -.13445136E+04  d E =-.109742E-21  mag=    -0.0000
   1 F= -.13445151E+04 E0= -.13445151E+04  d E =-.628179E-23  mag=    -0.0000

       N       E                     dE             d eps       ncg     rms          rms(c)
...
DAV:   4    -0.134452172573E+04    0.12117E+00   -0.52180E-01  1416   0.178E+00    0.128E+00
DAV:   5    -0.134451431808E+04    0.74077E-02   -0.10637E-01  1440   0.927E-01    0.655E-01
DAV:   6    -0.134451553327E+04   -0.12152E-02   -0.35948E-02  1352   0.411E-01    0.443E-01
DAV:   7    -0.134451504230E+04    0.49096E-03   -0.48620E-03  1392   0.175E-01    0.366E-01
DAV:   8    -0.134451520594E+04   -0.16364E-03   -0.20180E-03  1392   0.120E-01    0.123E-01
DAV:   9    -0.134451511123E+04    0.94714E-04   -0.33774E-04   968   0.629E-02
   1 F= -.13445151E+04 E0= -.13445151E+04  d E =-.628179E-23  mag=    -0.0000

  free  energy   TOTEN  =     -1344.51511123 eV
  energy  without entropy=    -1344.51511123  energy(sigma->0) =    -1344.51511123
```

With the other k-point the same atoms gave this.

```
   1 F= -.13445659E+04 E0= -.13445659E+04  d E =-.199683E-29  mag=     0.0000
```

Among the native defects, the two relaxed states gave these values.

| State | E_defect − E_perfect (eV) | Far atoms' constant (V) | E_corr (eV) | E_f against the pure elements, at E_F = 0 (eV) |
|---|---|---|---|---|
| Ta-on-Tl antisite at +2 | −9.810 | 0.152 | 0.033 | −2.61 |
| Tl-on-Ta antisite at −2 | 16.548 | −0.194 | −0.051 | 9.33 |

The pair's cell lies −1344.5151 − (−1349.7972) = 5.282 eV from the perfect one, and its largest force ended at 0.189 eV/Å. The relaxation and the second sampling of k took 76 min of wall time on 16 CPU cores. Far apart the two are cheapest at charges +2 and −2, where they cost (−9.810) + (0.033) + (16.548) + (−0.051) = 6.721 eV, counting each one's difference and its correction. Two such point charges attract by 0.709 eV among their images and by 0.640 eV alone, so +0.069 eV is added to the pair's cell. Their binding energy is 6.721 − (5.351) = 1.37 ± 0.30 eV, where a positive value means that they attract. The error bar covers the k-points, the corrections and the three relaxations, and leaves out strain between images and the functional. An exchange adds and removes nothing, so the pair costs 5.35 eV under any conditions.

At the undoped crystal's Fermi level at 600 K a lone defect can take another charge. In their lowest charges there, the two cost 6.08 eV when O-rich and 6.27 eV when O-poor, so against those the neutral pair is bound by 0.73 and 0.92 eV, to within 0.94 by the three cells' error bars and the Fermi level's. A charged pair wasn't tried, and could bind more.

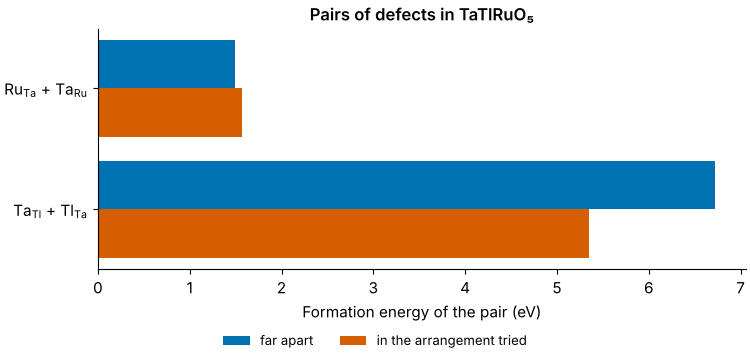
Each neutral pair's formation energy with its two defects far apart, and with the second on the nearest site of its kind to the first one's chosen site, which needn't be the closest pair in the crystal. The difference is their binding energy. A subscript is the site.

One arrangement of each pair was tried: the first defect on its chosen site, and the second on the nearest to that, which needn't be its own best. Another may bind more strongly. Its spins weren't searched, and needn't have ended as in the lone defects.

